# Simulated properties of KAsPo3, polymorph S51

The nominal charges in KAsPo3 are K +1, As +5 and Po -2. A structure search gave the polymorphs and their orderings their names. PET-MAD and PET-OMat are open learned potentials, and are named wherever they're used. These logs supplement a report on the compound, whose other calculations supply the inputs that aren't derived here.

S51, an ordered state, as partly relaxed in r²SCAN+rVV10 with no U, in fractional coordinates:
P1; a 6.579, b 6.865, c 25.898, α 92.6, β 93.0, γ 94.8
K 0.943 0.921 0.913
K 0.600 0.887 0.720
K 0.113 0.536 0.575
K 0.772 0.309 0.388
K 0.174 0.037 0.258
K 0.499 0.219 0.045
Po 0.424 0.001 0.854
Po 0.097 0.745 0.771
Po 0.698 0.451 0.933
Po 0.381 0.346 0.697
Po 0.175 0.436 0.933
Po 0.883 0.394 0.695
Po 0.621 0.620 0.529
Po 0.286 0.355 0.447
Po 0.785 0.004 0.595
Po 0.479 0.810 0.371
Po 0.285 0.049 0.592
Po 0.975 0.796 0.368
Po 0.956 0.332 0.151
Po 0.708 0.916 0.152
Po 0.951 0.538 0.270
Po 0.224 0.735 0.040
Po 0.447 0.515 0.262
Po 0.729 0.718 0.034
As 0.389 0.503 0.797
As 0.153 0.267 0.834
As 0.579 0.938 0.473
As 0.223 0.996 0.485
As 0.288 0.786 0.145
As 0.382 0.457 0.158
K has 8 or 9 Po at 3.49–4.17 Å; As has 2 Po at 2.70–2.85 Å; As–As contacts of 2.41–2.45 Å; Po–Po contacts of 3.03–3.23 Å.
By those neighbours, the K polyhedra share corners and edges with one another and form a three-dimensional network; no two As share an anion. All the bonds between cations and anions together form a three-dimensional network.

A calculation below may use another cell or other axes, or relax the structure again.

## Thermal expansion and heat capacity of polymorph S51

The potential here is PET-MAD (pet-mad-s v1.6.0), an open one that learned r²SCAN and covers these elements. It has no spin–orbit coupling, and no bar covers that. Po is given a mass of 208.98, and the heat and damage of radioactive decay are left out.

### Polymorph S51

The structure (P1, 30 atoms) was taken from DFT and relaxed again in PET-MAD, since phonons need a structure at rest in the forces that are used. Its volume went from 38.748 to 40.697 Å³ per atom, a change of 5.0%, and the furthest that an atom moved within the cell was 1.129 Å. The conventional cell is then a = 6.474, b = 7.117 and c = 27.436 Å, with α = 91.5°, β = 90.6° and γ = 104.9°.

The force constants come from moving each of the 30 atoms of the primitive cell by ±0.02 Å along three axes, in a supercell of 240 atoms whose shortest repeat is 18.9 Å. On a mesh of 14×12×4 wave vectors, which avoids Γ, the frequencies reach 7.06 THz and average 2.27 THz. As interpolated, the lowest is imaginary, at 0.65i THz, and the 0.54% of the modes that are imaginary or under 0.1 THz are left out of every sum.

The softest interpolated modes were calculated again in supercells that hold their wave vectors, which are given in the conventional cell's reciprocal axes.

| q | Atoms in the supercell | Lowest mode as interpolated (THz) | Calculated directly (THz) |
| --- | --- | --- | --- |
| (0, 1/2, 1/2) | 60 | 0.68i | 0.19 |
| (0, 1/2, 1/4) | 120 | 0.68i | 0.20 |

The harmonic modes give the following.

| T (K) | Heat capacity at a fixed cell (J/(K mol of atoms)) | Vibrational entropy (J/(K mol of atoms)) |
| --- | --- | --- |
| 50 | 17.08 | 15.89 |
| 100 | 21.90 | 29.57 |
| 150 | 23.36 | 38.78 |
| 200 | 23.96 | 45.59 |
| 250 | 24.25 | 50.97 |
| 300 | 24.42 | 55.41 |
| 350 | 24.52 | 59.18 |
| 400 | 24.59 | 62.46 |
| 450 | 24.63 | 65.36 |
| 500 | 24.67 | 67.96 |
| 600 | 24.71 | 72.46 |
| 700 | 24.74 | 76.27 |
| 800 | 24.75 | 79.57 |
| 900 | 24.77 | 82.49 |
| 1000 | 24.77 | 85.10 |

As a test, six supercells were drawn from the harmonic phonons' own distribution of displacements, with zero-point motion. This is the rms force that the harmonic constants miss in them, as a share of the whole, at the first of 100, 300 and 600 K where it passes 40%. A large share need not shift an element's mean frequency much.

| T (K) | All atoms of S51 | K | As | Po |
| --- | --- | --- | --- | --- |
| 300 | 38% | 46% | 28% | 42% |
| 600 | 52% | 61% | 36% | 57% |

Polymorph S51's thermal expansion couldn't be calculated. To first order, warming to 300 K would strain it by 0.4% in the mean and 4.0% along one direction, and that theory is used only up to 1.7% and 3%. On the 14×12×4 mesh that gives the expansion, which can miss softer modes between its points, its lowest interpolated branch reaches 0.65i THz, and so soft a branch can make the strains from warming far too large. For these phonons DFT's structure of S51 was relaxed afresh in PET-MAD, which changed it by 5.0% in volume and up to 1.13 Å in an atom's place. The phonons are those of the result, which can differ from the search's structure too. With the force constants interpolated between the supercell's own wave vectors, S51 has imaginary modes down to 0.68i THz, which are left out of any sum that meets them. At q = (0, 1/2, 1/2) in the conventional cell's reciprocal axes, interpolation gives 0.68i THz, and a supercell that holds that wave vector gives 0.19 THz. So that mode is an artefact of the interpolation. False softness tends to overstate the atoms' thermal motion, and makes other values that hang on the lowest modes less sure. In S51 52% of the rms force at 600 K isn't harmonic, so its values at that temperature and above are rough. For K in S51 46% of the rms force isn't harmonic at 300 K, so that element's motion is rough from there. No separate long-range electric term is added to the phonons, so the splitting of longitudinal from transverse optical modes is missing at Γ and rough near it. Values above room temperature assume that the phase survives. The electrons' heat capacity is left out.

## Thermal conductivity of the lattice of polymorph S51

The potential here is PET-MAD (pet-mad-s v1.6.0), an open one that learned r²SCAN and covers these elements. It has no spin–orbit coupling, and no bar covers that. Po is given a mass of 208.98, and the heat and damage of radioactive decay are left out.

Phonons carry heat in two ways. Each mode travels as a particle until it is scattered, which gives κ = Σ c·v·v·τ/V from its heat capacity c, group velocity v and lifetime τ. Where branches lie closer together than their widths, heat also passes between them like a wave. That second part, the coherence, comes from the terms of the Green–Kubo formula that join two different branches at one wave vector, each weighted by a Lorentzian of their difference in frequency with the sum of their widths. It is negligible in simple crystals, but its share grows with temperature, and it can dominate in large or soft cells. Both need the modes' widths, and so the cubic part of the energy.

### Polymorph S51

The structure (30 atoms in the primitive cell) is at rest in the potential, and its harmonic constants come from a supercell of 240 atoms.

#### How anharmonic it is

Six supercells were drawn at each temperature from the harmonic phonons' own distribution of displacements, with zero-point motion and without modes under 0.3 THz. The measure is the rms of the force that the harmonic constants miss, over the rms of the whole force. Perturbation theory is taken here to be rough where that passes 0.4.

| T (K) | All atoms | K | As | Po |
| --- | --- | --- | --- | --- |
| 100 | 0.210 | 0.275 | 0.167 | 0.233 |
| 300 | 0.382 | 0.460 | 0.283 | 0.419 |
| 600 | 0.525 | 0.613 | 0.359 | 0.568 |

#### Third-order force constants

Each atom of the primitive cell was moved by ±0.03 Å along each axis, together with each atom within 6.80 Å of it, in a supercell of 180 atoms. That took 35,136 supercells. From the force F on a third atom, Φ = −[F(+,+) − F(+,−) − F(−,+) + F(−,−)]/(4h²), where h is the step. The constants were kept for the 15,120 ordered sets of three atoms, the first in the primitive cell, that all lie within that range of one another. They should not depend on the order of the three, and averaging over the orders changed them by 1.01%. They should also sum to zero over any one atom, since moving the whole crystal costs nothing. The cut-off breaks that rule slightly, and restoring it changed them by 2.96%.

#### Widths

A mode decays into two others, or merges with one, at a rate given by the golden rule, and its width is that rate over 2π. The sum runs over a mesh of 270 wave vectors, of which 136 are distinct, with tetrahedra for the conservation of energy. Natural isotopes add a width that doesn't depend on temperature. Widths here are full widths in THz, and a lifetime is τ = 1/(2π × width). These are the optical modes at Γ. The rule fails for a mode that is wider than its frequency, and overstates the isotopes' width in a flat branch. No separate long-range electric term is added to the phonons, so the splitting of longitudinal from transverse optical modes is missing at Γ and rough near it.

| Mode | THz | Width at 100 K | 300 K | 600 K | From isotopes | Lifetime at 300 K (ps) |
| --- | --- | --- | --- | --- | --- | --- |
| 4 | 0.24 | 0.0143 | 0.0433 | 0.0867 | 0.0000 | 3.68 |
| 5 | 0.27 | 0.0126 | 0.0384 | 0.0769 | 0.0000 | 4.14 |
| 6 | 0.38 | 0.0591 | 0.1789 | 0.3580 | 0.0000 | 0.890 |
| 7 | 0.39 | 0.0600 | 0.1819 | 0.3641 | 0.0000 | 0.875 |
| 8 | 0.52 | 0.0290 | 0.0884 | 0.1771 | 0.0000 | 1.80 |
| 9 | 0.54 | 0.0563 | 0.1711 | 0.3425 | 0.0000 | 0.930 |
| 10 | 0.59 | 0.0645 | 0.1966 | 0.3937 | 0.0000 | 0.810 |
| 11 | 0.67 | 0.1181 | 0.3583 | overdamped | 0.0000 | 0.444 |
| 12 | 0.70 | 0.0400 | 0.1220 | 0.2443 | 0.0000 | 1.30 |
| 13 | 0.74 | 0.0678 | 0.2073 | 0.4153 | 0.0000 | 0.768 |
| 14 | 0.77 | 0.0835 | 0.2532 | 0.5070 | 0.0000 | 0.628 |
| 15 | 0.83 | 0.1088 | 0.3291 | 0.6587 | 0.0000 | 0.484 |
| 16 | 0.86 | 0.2296 | 0.6914 | overdamped | 0.0000 | 0.230 |
| 17 | 0.90 | 0.3101 | overdamped | overdamped | 0.0000 | overdamped |
| 18 | 0.92 | 0.3328 | overdamped | overdamped | 0.0000 | overdamped |
| 19 | 0.92 | 0.1370 | 0.4132 | 0.8267 | 0.0000 | 0.385 |
| 20 | 0.97 | 0.1374 | 0.4144 | 0.8293 | 0.0000 | 0.384 |
| 21 | 1.02 | 0.1773 | 0.5363 | overdamped | 0.0000 | 0.297 |
| 22 | 1.02 | 0.1324 | 0.3995 | 0.7995 | 0.0000 | 0.398 |
| 23 | 1.05 | 0.3768 | overdamped | overdamped | 0.0000 | overdamped |
| 24 | 1.10 | 0.0944 | 0.2848 | 0.5700 | 0.0000 | 0.559 |
| 25 | 1.16 | 0.1167 | 0.3538 | 0.7083 | 0.0000 | 0.450 |
| 26 | 1.18 | 0.2264 | 0.6817 | overdamped | 0.0000 | 0.233 |
| 27 | 1.21 | 0.1482 | 0.4495 | 0.9001 | 0.0001 | 0.354 |
| 28 | 1.33 | 0.3600 | 1.0955 | overdamped | 0.0001 | 0.145 |
| 29 | 1.37 | 0.1775 | 0.5384 | 1.0780 | 0.0000 | 0.296 |
| 30 | 1.41 | 0.1451 | 0.4373 | 0.8751 | 0.0000 | 0.364 |
| 31 | 1.46 | 0.1382 | 0.4178 | 0.8363 | 0.0002 | 0.381 |
| 32 | 1.47 | 0.1220 | 0.3698 | 0.7403 | 0.0004 | 0.430 |
| 33 | 1.48 | 0.0946 | 0.2867 | 0.5740 | 0.0001 | 0.555 |
| 34 | 1.54 | 0.1302 | 0.3942 | 0.7891 | 0.0003 | 0.404 |
| 35 | 1.55 | 0.1001 | 0.3035 | 0.6075 | 0.0001 | 0.524 |
| 36 | 1.62 | 0.0797 | 0.2424 | 0.4854 | 0.0001 | 0.656 |
| 37 | 1.63 | 0.1158 | 0.3513 | 0.7033 | 0.0001 | 0.453 |
| 38 | 1.65 | 0.0768 | 0.2318 | 0.4640 | 0.0001 | 0.686 |
| 39 | 1.67 | 0.0909 | 0.2737 | 0.5476 | 0.0000 | 0.581 |
| 40 | 1.70 | 0.1065 | 0.3209 | 0.6421 | 0.0000 | 0.496 |
| 41 | 1.73 | 0.0912 | 0.2752 | 0.5507 | 0.0001 | 0.578 |
| 42 | 1.77 | 0.0626 | 0.1894 | 0.3791 | 0.0001 | 0.840 |
| 43 | 1.78 | 0.0944 | 0.2839 | 0.5679 | 0.0001 | 0.561 |
| 44 | 1.82 | 0.0714 | 0.2161 | 0.4325 | 0.0001 | 0.736 |
| 45 | 1.85 | 0.1054 | 0.3258 | 0.6542 | 0.0003 | 0.488 |
| 46 | 1.87 | 0.0861 | 0.2590 | 0.5182 | 0.0002 | 0.614 |
| 47 | 1.90 | 0.1089 | 0.3281 | 0.6564 | 0.0001 | 0.485 |
| 48 | 1.93 | 0.0534 | 0.1627 | 0.3260 | 0.0000 | 0.978 |
| 49 | 1.96 | 0.1503 | 0.4526 | 0.9057 | 0.0001 | 0.352 |
| 50 | 1.98 | 0.0862 | 0.2599 | 0.5202 | 0.0002 | 0.612 |
| 51 | 2.01 | 0.0590 | 0.1767 | 0.3533 | 0.0000 | 0.901 |
| 52 | 2.03 | 0.1520 | 0.4572 | 0.9146 | 0.0002 | 0.348 |
| 53 | 2.10 | 0.1245 | 0.3758 | 0.7522 | 0.0008 | 0.423 |
| 54 | 2.11 | 0.1253 | 0.3794 | 0.7597 | 0.0007 | 0.419 |
| 55 | 2.14 | 0.0970 | 0.2899 | 0.5797 | 0.0002 | 0.549 |
| 56 | 2.17 | 0.1782 | 0.5338 | 1.0675 | 0.0010 | 0.298 |
| 57 | 2.23 | 0.0897 | 0.2678 | 0.5354 | 0.0002 | 0.594 |
| 58 | 2.27 | 0.1559 | 0.4673 | 0.9346 | 0.0015 | 0.339 |
| 59 | 2.30 | 0.1080 | 0.3227 | 0.6453 | 0.0005 | 0.492 |
| 60 | 2.32 | 0.0838 | 0.2503 | 0.5003 | 0.0008 | 0.634 |
| 61 | 2.38 | 0.1104 | 0.3303 | 0.6604 | 0.0008 | 0.481 |
| 62 | 2.42 | 0.0928 | 0.2763 | 0.5523 | 0.0004 | 0.575 |
| 63 | 2.45 | 0.0874 | 0.2607 | 0.5213 | 0.0004 | 0.610 |
| 64 | 2.51 | 0.1148 | 0.3407 | 0.6809 | 0.0003 | 0.467 |
| 65 | 2.53 | 0.0984 | 0.2921 | 0.5836 | 0.0000 | 0.545 |
| 66 | 2.55 | 0.0713 | 0.2127 | 0.4253 | 0.0000 | 0.748 |
| 67 | 2.58 | 0.1643 | 0.4881 | 0.9754 | 0.0001 | 0.326 |
| 68 | 2.73 | 0.1237 | 0.3659 | 0.7308 | 0.0081 | 0.426 |
| 69 | 2.86 | 0.1668 | 0.4914 | 0.9811 | 0.0037 | 0.321 |
| 70 | 3.35 | 0.1791 | 0.5175 | 1.0312 | 0.0778 | 0.267 |
| 71 | 3.44 | 0.1034 | 0.2985 | 0.5947 | 0.0000 | 0.533 |
| 72 | 3.52 | 0.1494 | 0.4409 | 0.8810 | 0.0000 | 0.361 |
| 73 | 3.61 | 0.1412 | 0.4055 | 0.8076 | 0.0300 | 0.365 |
| 74 | 3.64 | 0.1249 | 0.3589 | 0.7148 | 0.0360 | 0.403 |
| 75 | 3.68 | 0.1323 | 0.3811 | 0.7593 | 0.0324 | 0.385 |
| 76 | 4.16 | 0.0321 | 0.0955 | 0.1910 | 0.0000 | 1.67 |
| 77 | 4.22 | 0.0343 | 0.1001 | 0.1996 | 0.0000 | 1.59 |
| 78 | 4.34 | 0.0269 | 0.0796 | 0.1590 | 0.0000 | 2.00 |
| 79 | 4.45 | 0.0275 | 0.0818 | 0.1636 | 0.0000 | 1.95 |
| 80 | 4.54 | 0.0206 | 0.0608 | 0.1215 | 0.0000 | 2.62 |
| 81 | 4.57 | 0.0205 | 0.0610 | 0.1219 | 0.0000 | 2.61 |
| 82 | 4.71 | 0.0319 | 0.0923 | 0.1840 | 0.0000 | 1.72 |
| 83 | 4.93 | 0.0179 | 0.0527 | 0.1053 | 0.0000 | 3.02 |
| 84 | 5.02 | 0.0234 | 0.0676 | 0.1348 | 0.0000 | 2.35 |
| 85 | 5.07 | 0.0234 | 0.0680 | 0.1355 | 0.0000 | 2.34 |
| 86 | 5.18 | 0.0230 | 0.0679 | 0.1357 | 0.0000 | 2.34 |
| 87 | 5.19 | 0.0332 | 0.1060 | 0.2136 | 0.0000 | 1.50 |
| 88 | 6.66 | 0.0211 | 0.0560 | 0.1106 | 0.0000 | 2.84 |
| 89 | 6.99 | 0.0117 | 0.0303 | 0.0597 | 0.0000 | 5.25 |
| 90 | 7.04 | 0.0405 | 0.1041 | 0.2048 | 0.0000 | 1.53 |

Over the whole mesh at 300 K, with the branches numbered by frequency and the means weighted by heat capacity:

| Branch | Mean THz | Heat capacity (kJ/(m³ K)) | Mean speed (km/s) | Mean width (THz) | Particle conductivity (mW/(m K)) |
| --- | --- | --- | --- | --- | --- |
| 1 | 0.38 | 8.8 | 0.741 | overdamped | 1.9 |
| 2 | 0.43 | 9.5 | 0.804 | overdamped | 6.2 |
| 3 | 0.46 | 10.3 | 0.966 | 0.3852 | 7.9 |
| 4 | 0.50 | 10.8 | 0.810 | 0.3245 | 5.3 |
| 5 | 0.55 | 11.0 | 0.702 | 0.2659 | 3.1 |
| 6 | 0.59 | 11.3 | 0.665 | 0.2675 | 2.7 |
| 7 | 0.63 | 11.3 | 0.493 | 0.2910 | 1.2 |
| 8 | 0.68 | 11.3 | 0.482 | 0.2784 | 1.0 |
| 9 | 0.71 | 11.3 | 0.459 | 0.3199 | 0.8 |
| 10 | 0.74 | 11.3 | 0.430 | 0.3346 | 0.8 |
| 11 | 0.77 | 11.3 | 0.401 | 0.3128 | 0.6 |
| 12 | 0.81 | 11.3 | 0.373 | 0.3193 | 0.5 |
| 13 | 0.84 | 11.3 | 0.362 | 0.3715 | 0.4 |
| 14 | 0.87 | 11.3 | 0.324 | 0.3851 | 0.3 |
| 15 | 0.91 | 11.3 | 0.295 | 0.3957 | 0.2 |
| 16 | 0.95 | 11.3 | 0.265 | 0.4524 | 0.1 |
| 17 | 0.98 | 11.3 | 0.287 | 0.4416 | 0.2 |
| 18 | 1.01 | 11.3 | 0.309 | 0.4084 | 0.2 |
| 19 | 1.05 | 11.3 | 0.334 | 0.4114 | 0.3 |
| 20 | 1.08 | 11.3 | 0.308 | 0.4256 | 0.2 |
| 21 | 1.12 | 11.3 | 0.329 | 0.4133 | 0.2 |
| 22 | 1.15 | 11.3 | 0.350 | 0.4224 | 0.3 |
| 23 | 1.18 | 11.3 | 0.365 | 0.4210 | 0.3 |
| 24 | 1.22 | 11.3 | 0.350 | 0.3636 | 0.3 |
| 25 | 1.25 | 11.3 | 0.326 | 0.3390 | 0.3 |
| 26 | 1.28 | 11.3 | 0.329 | 0.3254 | 0.3 |
| 27 | 1.32 | 11.3 | 0.356 | 0.3588 | 0.3 |
| 28 | 1.36 | 11.3 | 0.403 | 0.3874 | 0.4 |
| 29 | 1.40 | 11.3 | 0.337 | 0.4308 | 0.2 |
| 30 | 1.43 | 11.3 | 0.331 | 0.3831 | 0.3 |
| 31 | 1.46 | 11.3 | 0.321 | 0.3313 | 0.3 |
| 32 | 1.49 | 11.3 | 0.314 | 0.3311 | 0.3 |
| 33 | 1.51 | 11.3 | 0.303 | 0.3316 | 0.2 |
| 34 | 1.54 | 11.3 | 0.297 | 0.3137 | 0.2 |
| 35 | 1.57 | 11.2 | 0.294 | 0.3140 | 0.2 |
| 36 | 1.60 | 11.2 | 0.265 | 0.3176 | 0.2 |
| 37 | 1.62 | 11.2 | 0.265 | 0.3074 | 0.2 |
| 38 | 1.65 | 11.2 | 0.262 | 0.2986 | 0.2 |
| 39 | 1.68 | 11.2 | 0.247 | 0.3055 | 0.2 |
| 40 | 1.70 | 11.2 | 0.219 | 0.2869 | 0.1 |
| 41 | 1.72 | 11.2 | 0.211 | 0.2936 | 0.1 |
| 42 | 1.75 | 11.2 | 0.226 | 0.2774 | 0.1 |
| 43 | 1.78 | 11.2 | 0.235 | 0.2707 | 0.2 |
| 44 | 1.80 | 11.2 | 0.212 | 0.2466 | 0.1 |
| 45 | 1.83 | 11.2 | 0.235 | 0.2610 | 0.2 |
| 46 | 1.85 | 11.2 | 0.218 | 0.2659 | 0.1 |
| 47 | 1.88 | 11.2 | 0.205 | 0.2527 | 0.1 |
| 48 | 1.91 | 11.2 | 0.218 | 0.2527 | 0.1 |
| 49 | 1.94 | 11.2 | 0.223 | 0.2525 | 0.1 |
| 50 | 1.97 | 11.2 | 0.221 | 0.2697 | 0.1 |
| 51 | 2.00 | 11.2 | 0.243 | 0.2848 | 0.2 |
| 52 | 2.03 | 11.2 | 0.219 | 0.3445 | 0.1 |
| 53 | 2.07 | 11.2 | 0.193 | 0.3609 | 0.1 |
| 54 | 2.10 | 11.2 | 0.205 | 0.4532 | 0.1 |
| 55 | 2.13 | 11.2 | 0.195 | 0.3611 | 0.1 |
| 56 | 2.16 | 11.2 | 0.212 | 0.3671 | 0.1 |
| 57 | 2.20 | 11.2 | 0.215 | 0.3472 | 0.1 |
| 58 | 2.23 | 11.2 | 0.242 | 0.3692 | 0.1 |
| 59 | 2.26 | 11.2 | 0.233 | 0.3786 | 0.1 |
| 60 | 2.30 | 11.2 | 0.233 | 0.4650 | 0.1 |
| 61 | 2.33 | 11.2 | 0.234 | 0.3994 | 0.1 |
| 62 | 2.38 | 11.2 | 0.248 | 0.3811 | 0.1 |
| 63 | 2.43 | 11.2 | 0.289 | 0.3019 | 0.2 |
| 64 | 2.47 | 11.2 | 0.315 | 0.3292 | 0.2 |
| 65 | 2.51 | 11.2 | 0.314 | 0.3118 | 0.2 |
| 66 | 2.56 | 11.2 | 0.272 | 0.3424 | 0.2 |
| 67 | 2.61 | 11.1 | 0.242 | 0.3575 | 0.1 |
| 68 | 2.72 | 11.1 | 0.176 | 0.3710 | 0.1 |
| 69 | 2.82 | 11.1 | 0.217 | 0.3800 | 0.1 |
| 70 | 3.34 | 11.0 | 0.043 | 0.6100 | 0.0 |
| 71 | 3.42 | 11.0 | 0.048 | 0.3422 | 0.0 |
| 72 | 3.53 | 11.0 | 0.022 | 0.6014 | 0.0 |
| 73 | 3.60 | 11.0 | 0.090 | 0.3854 | 0.0 |
| 74 | 3.62 | 11.0 | 0.094 | 0.4038 | 0.0 |
| 75 | 3.65 | 11.0 | 0.103 | 0.4158 | 0.0 |
| 76 | 4.18 | 10.9 | 0.037 | 0.0938 | 0.0 |
| 77 | 4.27 | 10.9 | 0.085 | 0.1198 | 0.0 |
| 78 | 4.37 | 10.9 | 0.053 | 0.0823 | 0.0 |
| 79 | 4.48 | 10.8 | 0.069 | 0.0825 | 0.0 |
| 80 | 4.57 | 10.8 | 0.064 | 0.0605 | 0.0 |
| 81 | 4.59 | 10.8 | 0.056 | 0.0566 | 0.0 |
| 82 | 4.76 | 10.8 | 0.113 | 0.0756 | 0.1 |
| 83 | 4.92 | 10.7 | 0.047 | 0.0401 | 0.0 |
| 84 | 5.04 | 10.7 | 0.110 | 0.0719 | 0.1 |
| 85 | 5.09 | 10.7 | 0.065 | 0.0709 | 0.0 |
| 86 | 5.17 | 10.7 | 0.042 | 0.0655 | 0.0 |
| 87 | 5.22 | 10.7 | 0.052 | 0.0850 | 0.0 |
| 88 | 6.66 | 10.3 | 0.030 | 0.0550 | 0.0 |
| 89 | 6.98 | 10.2 | 0.078 | 0.0340 | 0.1 |
| 90 | 7.05 | 10.2 | 0.020 | 0.1536 | 0.0 |

The heat capacity comes to 0.996 MJ/(m³ K), and the last column to 0.0435 W/(m K). The mean mode moves at 0.27 km/s. Weighted by the particle conductivity, the median speed is 1.53 km/s, the median lifetime 0.70 ps and the median mean free path 1.7 nm.

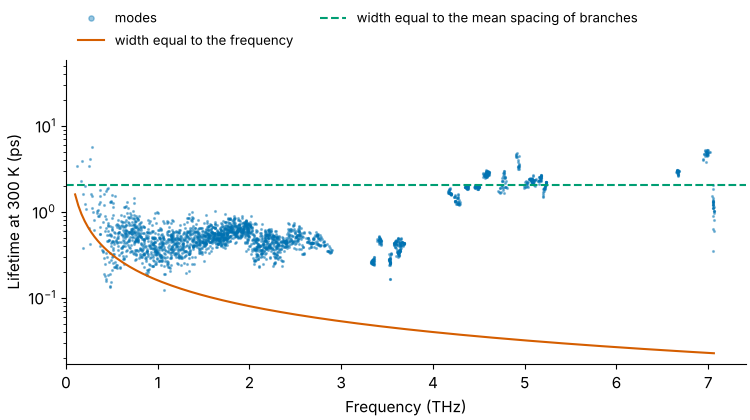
The lifetimes at 300 K of 2,500 modes of S51, picked at random from the mesh's distinct wave vectors. Modes below the dashed line overlap their neighbours, as do some above it where branches crowd. Below the solid line a mode would hardly oscillate, and 36 of those drawn lie there.

#### The conductivity

Conductivities are in W/(m K). x, y and z are the Cartesian axes in which the conventional cell's unit vectors are a = (0.996, −0.091, 0.018), b = (−0.168, 0.986, 0.000), c = (−0.032, −0.031, 0.999).

| T (K) | xx | yy | zz | yz | xz | xy | Mean as particles | Mean between branches | Mean in total | Width ÷ frequency, capped at 100%, mean by heat capacity |
| --- | --- | --- | --- | --- | --- | --- | --- | --- | --- | --- |
| 50 | 0.654 | 0.258 | 0.229 | 0.002 | 0.014 | 0.000 | 0.258 | 0.123 | 0.380 | 4.7% |
| 100 | 0.411 | 0.213 | 0.202 | 0.022 | 0.013 | 0.009 | 0.130 | 0.146 | 0.275 | 8.3% |
| 150 | 0.325 | 0.192 | 0.189 | 0.026 | 0.012 | 0.010 | 0.087 | 0.149 | 0.235 | 11.9% |
| 200 | 0.279 | 0.179 | 0.180 | 0.028 | 0.011 | 0.010 | 0.065 | 0.148 | 0.213 | 15.5% |
| 300 | 0.230 | 0.163 | 0.168 | 0.028 | 0.010 | 0.010 | 0.043 | 0.143 | 0.187 | 22.5% |
| 400 | 0.202 | 0.152 | 0.160 | 0.028 | 0.009 | 0.009 | 0.033 | 0.139 | 0.171 | 29.1% |
| 500 | 0.184 | 0.144 | 0.153 | 0.026 | 0.008 | 0.009 | 0.026 | 0.134 | 0.160 | 35.3% |
| 600 | 0.171 | 0.138 | 0.147 | 0.025 | 0.008 | 0.009 | 0.022 | 0.130 | 0.152 | 40.9% |
| 750 | 0.156 | 0.131 | 0.140 | 0.022 | 0.007 | 0.009 | 0.017 | 0.125 | 0.142 | 48.2% |
| 900 | 0.146 | 0.125 | 0.134 | 0.020 | 0.006 | 0.008 | 0.015 | 0.120 | 0.135 | 54.4% |

At 300 K the principal values are 0.137, 0.189 and 0.234, and the terms between branches give 77% of the mean. From 300 to 600 K the mean goes as T to the power −0.30, where particles with a classical heat capacity would give −1. The value at 50 K hangs on few modes, and is the least sure.

With the heat capacity C, the mean conductivity gives the diffusivity κ/C, which sets how fast a change of temperature spreads, and the effusivity √(κC), which sets how much heat a surface takes up.

| T (K) | κ (W/(m K)) | C (MJ/(m³ K)) | Diffusivity (mm²/s) | Effusivity (W √s/(m² K)) |
| --- | --- | --- | --- | --- |
| 100 | 0.275 | 0.893 | 0.308 | 500 |
| 300 | 0.187 | 0.996 | 0.188 | 430 |
| 600 | 0.152 | 1.01 | 0.151 | 390 |

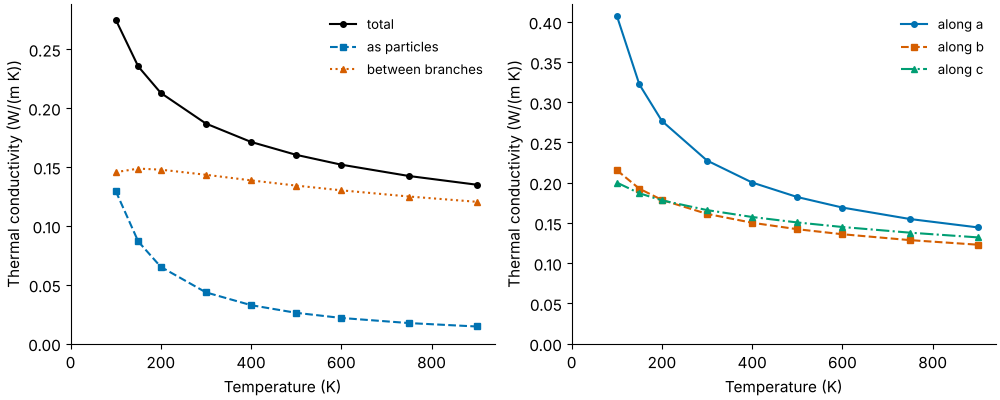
The lattice's thermal conductivity of S51, from the first run (on a mesh, with Lorentzian lines), as the mean over directions with its two parts (left), and in total along the conventional cell's axes (right).

#### Which phonons carry it

| Frequency (THz) | Particle conductivity at 300 K (mW/(m K)) |
| --- | --- |
| 0.00 to 0.35 | 16.6 |
| 0.35 to 0.71 | 14.0 |
| 0.71 to 1.06 | 3.1 |
| 1.06 to 1.41 | 3.1 |
| 1.41 to 1.77 | 2.5 |
| 1.77 to 2.12 | 1.6 |
| 2.12 to 2.47 | 1.1 |
| 2.47 to 2.82 | 0.8 |
| 2.82 to 3.18 | 0.0 |
| 3.18 to 3.53 | 0.0 |
| 3.53 to 3.88 | 0.1 |
| 3.88 to 4.24 | 0.0 |
| 4.24 to 4.59 | 0.2 |
| 4.59 to 4.94 | 0.2 |
| 4.94 to 5.30 | 0.2 |
| 5.30 to 5.65 | 0.0 |
| 5.65 to 6.00 | 0.0 |
| 6.00 to 6.36 | 0.0 |
| 6.36 to 6.71 | 0.0 |
| 6.71 to 7.06 | 0.1 |

| Mean free path up to (nm) | Share of the particle conductivity |
| --- | --- |
| 0.060 | 0.6% |
| 0.12 | 4.4% |
| 0.24 | 16.6% |
| 0.48 | 29.8% |
| 0.96 | 40.5% |
| 1.9 | 52.5% |
| 3.9 | 78.0% |
| 7.7 | 95.2% |

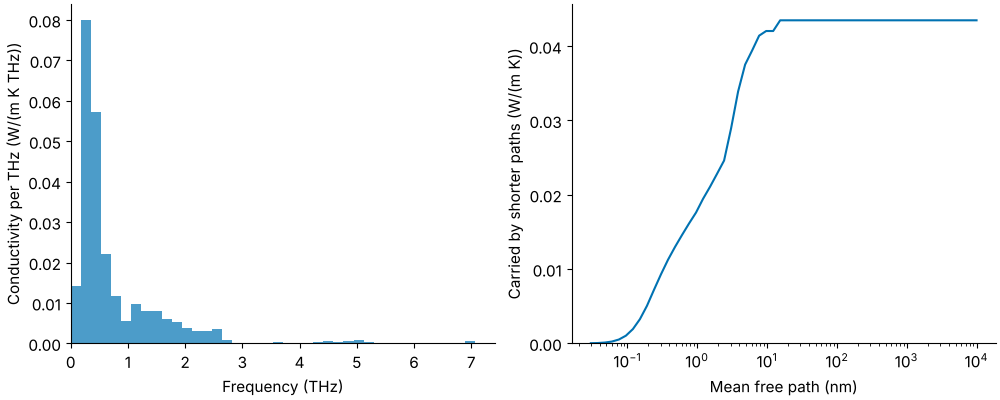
Which phonons of S51 carry the particle part of the conductivity at 300 K, by frequency (left) and accumulated over mean free path (right). Half of it comes from under 0.4 THz, and half from paths shorter than 1.7 nm.

Walls a distance L apart add a rate of about v/L to each mode. This is the mean conductivity with them, taking the terms between branches as unchanged, beside that of an isotopically pure crystal.

| T (K) | Large crystal | L = 10 nm | L = 30 nm | L = 100 nm | L = 1,000 nm | No isotopes |
| --- | --- | --- | --- | --- | --- | --- |
| 100 | 0.275 | 0.231 | 0.252 | 0.266 | 0.274 | 0.275 |
| 300 | 0.187 | 0.179 | 0.184 | 0.186 | 0.187 | 0.187 |
| 600 | 0.152 | 0.150 | 0.151 | 0.152 | 0.152 | 0.152 |

#### Convergence

At 300 K, as means over directions in W/(m K):

| Run | Wave vectors | Range of the constants (Å) | As particles | Between branches | Total |
| --- | --- | --- | --- | --- | --- |
| Main | 270 | 6.80 | 0.043 | 0.143 | 0.187 |
| Coarser mesh | 84 | 6.80 | 0.031 | 0.143 | 0.175 |
| Coarser mesh and shorter range | 84 | 5.58 | 0.129 | 0.154 | 0.283 |

The potential was tested against r²SCAN+rVV10 in a cell of 30 atoms of S51, at rest and with every atom moved at random by about 0.06 Å along each axis, one way and then the opposite way. The part of the forces that changes sign is harmonic, and the part that keeps its sign is anharmonic.

| Part | DFT's rms force (eV/Å) | The potential's over DFT's, by least squares | Rms miss |
| --- | --- | --- | --- |
| Harmonic | 0.3244 | 0.92 | 12% |
| Anharmonic | 0.0687 | 0.97 | 14% |

The runs' differences give an error bar on the mean at 300 K. Where the finer mesh gives more, what a mesh misses is taken to go as its spacing. The particle part goes as the harmonic constants to the power 3.5, over the square of the cubic ones, and the coherence roughly as the root of the harmonic ones. Scaling each set to match DFT's forces gives the last two rows.

| Source | Arithmetic | Change (W/(m K)) |
| --- | --- | --- |
| Mesh, carried on to an endless one | (0.187 − 0.175)/(∛(270/84) − 1) | 0.025 |
| Range of the constants | 0.283 − 0.175 | 0.108 |
| The potential against DFT, in the particle part | 0.043 × (0.97²/0.92^3.5 − 1) | 0.011 |
| The potential against DFT, in the coherence | 0.143 × (1/√0.92 − 1) | 0.006 |

The root of the sum of their squares is 0.112 W/(m K).

A finite mesh misses the longest sound waves, and relaxation times treat collisions that keep the crystal momentum as if they resisted the flow. Both tend to make the value too low, and leaving out four-phonon scattering and defects makes it too high.

### The polymorph's values

At 300 K the mean is 0.19 ± 0.11 W/(m K). That bar is the mean's alone, and covers the mesh and the range of the third-order constants, and the potential's difference from DFT. It doesn't cover the harmonic supercell's size, four-phonon scattering, the shift of frequencies with temperature or defects, which may matter more.

At 300 K S51 conducts 0.228, 0.161 and 0.166 W/(m K) along its conventional axes a, b and c. Half of its particle part comes from mean free paths under 1.7 nm, and grains of 30 nm would bring the mean down to 0.184 W/(m K).

In S51 a shorter range for the third-order constants changes the value by 62%, so it isn't converged in that range. In S51 the modes' widths at 300 K average 23% of their frequencies, counting none as over 100%, and modes wider than their frequency hold 1.6% of the heat capacity. The theory takes the widths to be small, so the value is far rougher than its bar. This is the lattice's part alone. If it is a metal, as in the DFT that relaxed it, the electrons carry heat too and scatter the phonons, and both are left out. For these phonons DFT's structure of S51 was relaxed afresh in PET-MAD, which changed it by 5.0% in volume and up to 1.13 Å in an atom's place. The phonons are those of the result, which can differ from the search's structure too. With the force constants interpolated between the supercell's own wave vectors, S51 has imaginary modes down to 0.68i THz, which are left out of any sum that meets them. At q = (0, 1/2, 1/2) in the conventional cell's reciprocal axes, interpolation gives 0.68i THz, and a supercell that holds that wave vector gives 0.19 THz. So that mode is an artefact of the interpolation. False softness tends to overstate the atoms' thermal motion, and makes other values that hang on the lowest modes less sure. In S51 52% of the rms force at 600 K isn't harmonic, so its values at that temperature and above are rough. For K in S51 46% of the rms force isn't harmonic at 300 K, so that element's motion is rough from there. No separate long-range electric term is added to the phonons, so the splitting of longitudinal from transverse optical modes is missing at Γ and rough near it. The values are for a perfect crystal, and assume that the phase survives at each temperature.

The terms between branches here have Lorentzian lines, which overstate the pairs of modes that lie far apart in frequency. A rough test took the modes as damped oscillators instead, with 16 wave vectors, a small supercell and the widths found before. At 300 K it lowers the mean conductivity of S51 by 11%, or 12% in the worst direction. So the values with Lorentzians are probably too high by about that much, which their bars don't cover.

## Powder patterns and thermal motion of polymorph S51

DFT here is VASP in r²SCAN+rVV10.

The potential here is PET-MAD (pet-mad-s v1.6.0), an open one that learned r²SCAN and covers these elements. It has no spin–orbit coupling, and no bar covers that. Po is given a mass of 208.98, and the heat and damage of radioactive decay are left out.

A powder pattern is how a laboratory would recognise the phase. The lines' places follow from the cell by Bragg's law, λ = 2d sin θ, and their strengths from the structure factor F = Σ f·exp(−2π² g·U·g)·exp(2πi g·r), summed over the atoms. Here g is the reciprocal vector of length 1/d, r an atom's place, U its tensor of mean square displacements, and f its scattering strength. For X-rays f starts at the atomic number and falls with sin θ/λ, and for neutrons it's a fixed length, which doesn't grow with the atomic number. Both come from standard tables for neutral, natural atoms. The wavelength is set to λ = 1.5406 Å (copper Kα₁) throughout.

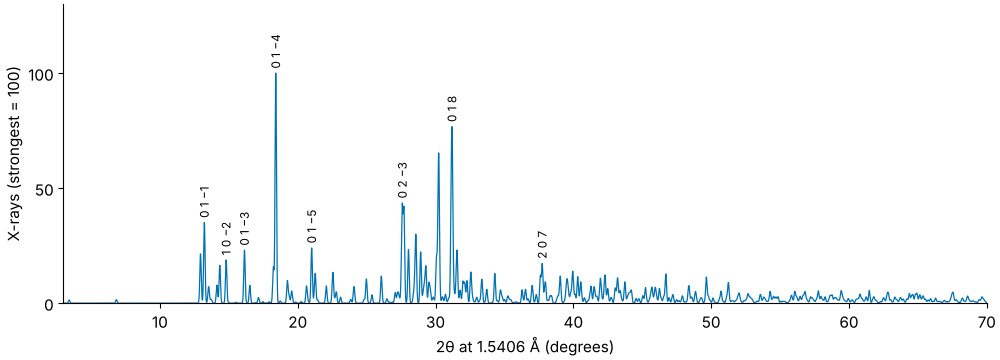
The calculated powder pattern of S51, for X-rays. Lines are given a full width of 0.12°, and some strong peaks are labelled, in the conventional cell of S51, by the reflection that adds the most at their top.

### Polymorph S51

DFT's static cell, in P1, has a = 6.579, b = 6.865 and c = 25.898 Å, with α = 92.6°, β = 93.0° and γ = 94.8°. No thermal expansion could be calculated for it, so that cell is used, and a warm sample's lines would shift.

#### Thermal motion

An atom of mass m has U = Σ E·e·e*/(m·ω²), averaged over the mesh's wave vectors and summed over the branches, where E is a mode's energy with its zero-point part and e the atom's part of its eigenvector. These come from PET-MAD's harmonic phonons, on a mesh of 14×12×4. A finite mesh misses a little of the longest waves' motion. At 300 K the distinct sites have the following, in Å², with B = 8π²U for the mean.

| Element and Wyckoff letter | x | y | z | Least U | Middle | Greatest | Mean U | B |
| --- | --- | --- | --- | --- | --- | --- | --- | --- |
| K a | 0.9432 | 0.9211 | 0.9128 | 0.0347 | 0.0808 | 0.1238 | 0.0798 | 6.30 |
| K a | 0.5999 | 0.8865 | 0.7195 | 0.0332 | 0.0762 | 0.1807 | 0.0967 | 7.64 |
| K a | 0.1130 | 0.5355 | 0.5752 | 0.0388 | 0.0577 | 0.0821 | 0.0595 | 4.70 |
| K a | 0.7716 | 0.3089 | 0.3885 | 0.0389 | 0.0569 | 0.0844 | 0.0601 | 4.74 |
| K a | 0.1735 | 0.0367 | 0.2582 | 0.0293 | 0.0616 | 0.1307 | 0.0739 | 5.83 |
| K a | 0.4988 | 0.2185 | 0.0446 | 0.0298 | 0.0615 | 0.1186 | 0.0699 | 5.52 |
| As a | 0.3889 | 0.5030 | 0.7968 | 0.0208 | 0.0287 | 0.0349 | 0.0282 | 2.22 |
| As a | 0.1529 | 0.2674 | 0.8338 | 0.0211 | 0.0281 | 0.0354 | 0.0282 | 2.23 |
| As a | 0.5795 | 0.9380 | 0.4728 | 0.0205 | 0.0252 | 0.0394 | 0.0284 | 2.24 |
| As a | 0.2233 | 0.9961 | 0.4854 | 0.0200 | 0.0257 | 0.0408 | 0.0288 | 2.27 |
| As a | 0.2884 | 0.7858 | 0.1450 | 0.0196 | 0.0290 | 0.0325 | 0.0270 | 2.13 |
| As a | 0.3821 | 0.4566 | 0.1576 | 0.0197 | 0.0306 | 0.0326 | 0.0277 | 2.18 |
| Po a | 0.4236 | 0.0005 | 0.8535 | 0.0211 | 0.0371 | 0.0569 | 0.0383 | 3.03 |
| Po a | 0.0971 | 0.7452 | 0.7713 | 0.0210 | 0.0342 | 0.0646 | 0.0399 | 3.15 |
| Po a | 0.6977 | 0.4514 | 0.9334 | 0.0229 | 0.0321 | 0.0420 | 0.0323 | 2.55 |
| Po a | 0.3810 | 0.3464 | 0.6966 | 0.0199 | 0.0317 | 0.0447 | 0.0321 | 2.54 |
| Po a | 0.1746 | 0.4357 | 0.9330 | 0.0200 | 0.0300 | 0.0501 | 0.0334 | 2.63 |
| Po a | 0.8827 | 0.3945 | 0.6947 | 0.0251 | 0.0308 | 0.0447 | 0.0335 | 2.65 |
| Po a | 0.6212 | 0.6203 | 0.5290 | 0.0284 | 0.0330 | 0.0397 | 0.0337 | 2.66 |
| Po a | 0.2856 | 0.3548 | 0.4470 | 0.0281 | 0.0317 | 0.0417 | 0.0338 | 2.67 |
| Po a | 0.7848 | 0.0043 | 0.5947 | 0.0221 | 0.0363 | 0.0459 | 0.0348 | 2.75 |
| Po a | 0.4789 | 0.8095 | 0.3707 | 0.0197 | 0.0316 | 0.0440 | 0.0318 | 2.51 |
| Po a | 0.2848 | 0.0490 | 0.5920 | 0.0193 | 0.0345 | 0.0442 | 0.0327 | 2.58 |
| Po a | 0.9750 | 0.7957 | 0.3682 | 0.0227 | 0.0356 | 0.0482 | 0.0355 | 2.81 |
| Po a | 0.9563 | 0.3320 | 0.1506 | 0.0204 | 0.0342 | 0.0685 | 0.0410 | 3.24 |
| Po a | 0.7083 | 0.9165 | 0.1517 | 0.0222 | 0.0329 | 0.0563 | 0.0371 | 2.93 |
| Po a | 0.9507 | 0.5375 | 0.2696 | 0.0258 | 0.0282 | 0.0445 | 0.0329 | 2.59 |
| Po a | 0.2243 | 0.7346 | 0.0396 | 0.0204 | 0.0259 | 0.0356 | 0.0273 | 2.15 |
| Po a | 0.4466 | 0.5148 | 0.2625 | 0.0209 | 0.0291 | 0.0352 | 0.0284 | 2.24 |
| Po a | 0.7291 | 0.7184 | 0.0335 | 0.0221 | 0.0261 | 0.0580 | 0.0354 | 2.79 |

| T (K) | Mean U of K | Mean U of As | Mean U of Po |
| --- | --- | --- | --- |
| 0 | 0.0070 | 0.0026 | 0.0020 |
| 100 | 0.0253 | 0.0098 | 0.0115 |
| 200 | 0.0492 | 0.0188 | 0.0228 |
| 300 | 0.0733 | 0.0280 | 0.0341 |
| 400 | 0.0976 | 0.0373 | 0.0454 |
| 600 | 0.1461 | 0.0558 | 0.0681 |
| 900 | 0.2190 | 0.0836 | 0.1022 |

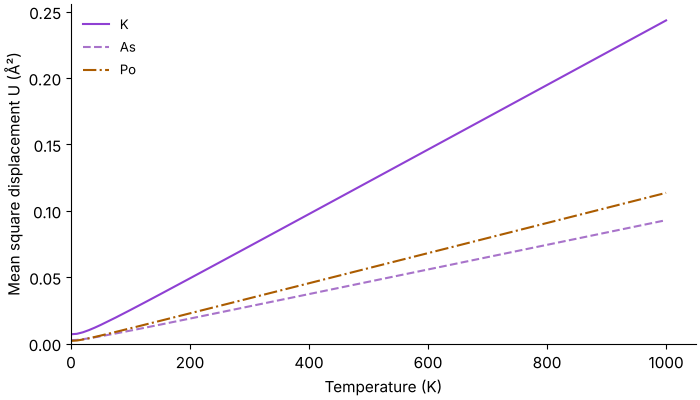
The harmonic mean square displacement along one direction in S51, averaged over directions and over each element's atoms. What remains at 0 K is zero-point motion.

#### The strongest X-ray line, worked through

For 0 1 −4, d = 4.8161 Å, so 2θ = 18.41° and sin θ/λ = 0.1038 per Å. Each element's sum is over its atoms in the calculated cell of 30, and holds their phases and thermal factors.

| Element | f (electrons) | Sum, real part | Imaginary part |
| --- | --- | --- | --- |
| K | 16.62 | 2.860 | 1.267 |
| As | 30.33 | 3.052 | 1.167 |
| Po | 79.04 | −11.275 | −4.951 |

Adding f times each sum gives |F| = 822.4 electrons. The line's strength is |F|² times the number of equivalent reflections, 2, times the Lorentz and polarisation factor (1 + cos²2θ)/(sin²θ·cos θ) = 75.3.

#### Lines

From 2θ = 3.1° to 70°, 275 distinct reflections reach 1% of the strongest for X-rays. These are the 150 strongest. Reflections that overlap are listed apart.

| h k l | d (Å) | 2θ (°) | Equivalents | X-ray F (electrons) | X-ray strength (strongest = 100) |
| --- | --- | --- | --- | --- | --- |
| 0 1 0 | 6.8321 | 12.95 | 2 | 265.8 | 21.4 |
| 0 1 −1 | 6.6892 | 13.23 | 2 | 347.3 | 35.0 |
| 1 0 0 | 6.5454 | 13.52 | 2 | 123.3 | 4.2 |
| 0 1 1 | 6.5238 | 13.56 | 2 | 115.4 | 3.7 |
| 1 0 1 | 6.2601 | 14.14 | 2 | 175.9 | 7.8 |
| 0 1 −2 | 6.1695 | 14.34 | 2 | 258.3 | 16.4 |
| 1 0 −2 | 5.9778 | 14.81 | 2 | 285.5 | 18.8 |
| 0 1 −3 | 5.4887 | 16.14 | 2 | 344.6 | 23.0 |
| 1 0 −3 | 5.3603 | 16.52 | 2 | 204.7 | 7.7 |
| 0 0 5 | 5.1656 | 17.15 | 2 | 119.2 | 2.4 |
| −1 1 1 | 4.8617 | 18.23 | 2 | 319.8 | 15.4 |
| 0 1 −4 | 4.8161 | 18.41 | 2 | 822.4 | 100.0 |
| 1 −1 2 | 4.6071 | 19.25 | 2 | 267.6 | 9.7 |
| 0 1 4 | 4.5785 | 19.37 | 2 | 149.4 | 3.0 |
| 1 1 0 | 4.5353 | 19.56 | 2 | 191.1 | 4.8 |
| −1 1 3 | 4.2995 | 20.64 | 2 | 238.3 | 6.6 |
| 0 1 −5 | 4.2246 | 21.01 | 2 | 461.9 | 24.0 |
| 1 1 2 | 4.1843 | 21.22 | 2 | 159.8 | 2.8 |
| 1 0 −5 | 4.1727 | 21.28 | 2 | 322.3 | 11.4 |
| 0 1 5 | 4.0236 | 22.07 | 2 | 270.9 | 7.5 |
| 1 0 5 | 3.9467 | 22.51 | 2 | 172.7 | 2.9 |
| −1 1 4 | 3.9379 | 22.56 | 2 | 343.5 | 11.4 |
| 1 1 3 | 3.8966 | 22.80 | 2 | 221.5 | 4.7 |
| 1 1 −4 | 3.8461 | 23.11 | 2 | 169.3 | 2.6 |
| 1 0 −6 | 3.6949 | 24.07 | 2 | 221.5 | 4.2 |
| 0 0 7 | 3.6897 | 24.10 | 2 | 203.5 | 3.5 |
| 0 1 6 | 3.5616 | 24.98 | 2 | 350.1 | 9.6 |
| 1 0 6 | 3.5057 | 25.39 | 2 | 219.0 | 3.6 |
| 0 2 0 | 3.4161 | 26.06 | 2 | 396.4 | 11.3 |
| 1 1 5 | 3.2907 | 27.08 | 2 | 258.3 | 4.4 |
| 2 0 0 | 3.2727 | 27.23 | 2 | 177.9 | 2.1 |
| 0 2 2 | 3.2619 | 27.32 | 2 | 184.3 | 2.2 |
| 1 1 −6 | 3.2430 | 27.48 | 2 | 179.7 | 2.1 |
| 1 −1 6 | 3.2360 | 27.54 | 2 | 190.1 | 2.3 |
| 0 2 −3 | 3.2318 | 27.58 | 2 | 739.3 | 34.8 |
| 0 0 8 | 3.2285 | 27.61 | 2 | 216.9 | 3.0 |
| 2 0 1 | 3.2238 | 27.65 | 2 | 304.4 | 5.9 |
| 2 0 −2 | 3.2165 | 27.71 | 2 | 768.0 | 37.1 |
| 0 1 7 | 3.1799 | 28.04 | 2 | 616.2 | 23.3 |
| 1 −2 0 | 3.1415 | 28.39 | 2 | 186.4 | 2.1 |
| 2 0 2 | 3.1301 | 28.49 | 2 | 342.4 | 7.0 |
| 0 2 3 | 3.1215 | 28.57 | 2 | 660.1 | 25.7 |
| 2 0 −3 | 3.1190 | 28.60 | 2 | 188.2 | 2.1 |
| 0 2 −4 | 3.0848 | 28.92 | 2 | 621.6 | 22.2 |
| 1 −2 2 | 3.0659 | 29.10 | 2 | 268.8 | 4.1 |
| 2 −1 0 | 3.0559 | 29.20 | 2 | 347.7 | 6.8 |
| −2 1 1 | 3.0457 | 29.30 | 2 | 518.0 | 15.0 |
| 2 −1 1 | 3.0239 | 29.52 | 2 | 385.4 | 8.2 |
| 1 1 6 | 3.0139 | 29.62 | 2 | 312.4 | 5.3 |
| 1 1 −7 | 2.9706 | 30.06 | 2 | 426.4 | 9.6 |
| 1 −2 3 | 2.9694 | 30.07 | 2 | 386.6 | 7.9 |
| 1 0 −8 | 2.9635 | 30.13 | 2 | 223.3 | 2.6 |
| 0 2 4 | 2.9583 | 30.19 | 2 | 550.0 | 15.9 |
| 2 −1 2 | 2.9535 | 30.24 | 2 | 1010.4 | 53.3 |
| −2 1 3 | 2.9082 | 30.72 | 2 | 273.4 | 3.8 |
| 1 2 1 | 2.8860 | 30.96 | 2 | 212.0 | 2.2 |
| 0 0 9 | 2.8698 | 31.14 | 2 | 911.1 | 40.7 |
| 0 1 8 | 2.8635 | 31.21 | 2 | 920.6 | 41.4 |
| 2 1 −1 | 2.8622 | 31.22 | 2 | 574.3 | 16.1 |
| 2 0 4 | 2.8541 | 31.32 | 2 | 260.2 | 3.3 |
| 2 0 −5 | 2.8389 | 31.49 | 2 | 321.8 | 5.0 |
| 2 1 −2 | 2.8326 | 31.56 | 2 | 631.9 | 19.0 |
| 1 2 2 | 2.8129 | 31.79 | 2 | 334.6 | 5.3 |
| −2 1 4 | 2.7956 | 31.99 | 2 | 443.0 | 9.1 |
| 0 2 5 | 2.7852 | 32.11 | 2 | 430.8 | 8.5 |
| 2 1 −3 | 2.7713 | 32.28 | 2 | 462.7 | 9.7 |
| 2 1 2 | 2.7488 | 32.55 | 2 | 497.2 | 11.0 |
| 0 2 −6 | 2.7444 | 32.60 | 2 | 295.0 | 3.9 |
| 2 1 −4 | 2.6844 | 33.35 | 2 | 468.9 | 9.3 |
| 2 1 3 | 2.6559 | 33.72 | 2 | 377.3 | 5.9 |
| 0 2 6 | 2.6123 | 34.30 | 2 | 568.7 | 12.9 |
| 0 0 10 | 2.5828 | 34.70 | 2 | 360.1 | 5.0 |
| 1 1 8 | 2.5436 | 35.26 | 2 | 240.3 | 2.2 |
| 1 2 5 | 2.4743 | 36.28 | 2 | 321.2 | 3.6 |
| 0 1 −10 | 2.4574 | 36.54 | 2 | 367.9 | 4.7 |
| 2 1 5 | 2.4282 | 36.99 | 2 | 402.1 | 5.5 |
| 2 −2 2 | 2.4249 | 37.04 | 2 | 303.6 | 3.1 |
| 0 2 −8 | 2.4080 | 37.31 | 2 | 335.3 | 3.7 |
| −2 1 7 | 2.3899 | 37.61 | 2 | 597.5 | 11.6 |
| 2 0 7 | 2.3817 | 37.74 | 2 | 716.1 | 16.5 |
| 2 −2 3 | 2.3718 | 37.90 | 2 | 368.7 | 4.3 |
| 2 0 −8 | 2.3670 | 37.98 | 2 | 484.7 | 7.5 |
| 2 1 −7 | 2.3411 | 38.42 | 2 | 311.2 | 3.0 |
| −2 2 4 | 2.3137 | 38.89 | 2 | 291.7 | 2.6 |
| 2 1 6 | 2.3062 | 39.03 | 2 | 499.8 | 7.5 |
| 2 −2 4 | 2.3035 | 39.07 | 2 | 427.9 | 5.5 |
| 1 −1 10 | 2.2831 | 39.44 | 2 | 277.5 | 2.3 |
| 0 3 −1 | 2.2787 | 39.52 | 2 | 442.7 | 5.7 |
| 0 3 0 | 2.2774 | 39.54 | 2 | 322.7 | 3.0 |
| 2 2 −1 | 2.2735 | 39.61 | 2 | 436.3 | 5.5 |
| 2 2 −2 | 2.2619 | 39.82 | 2 | 309.8 | 2.7 |
| 0 1 −11 | 2.2559 | 39.93 | 2 | 352.7 | 3.5 |
| −2 1 8 | 2.2542 | 39.96 | 2 | 339.2 | 3.3 |
| 0 2 −9 | 2.2542 | 39.96 | 2 | 499.3 | 7.1 |
| 1 2 −8 | 2.2468 | 40.10 | 2 | 278.3 | 2.2 |
| 2 2 1 | 2.2447 | 40.14 | 2 | 268.0 | 2.0 |
| −2 2 5 | 2.2355 | 40.31 | 2 | 617.9 | 10.6 |
| 2 −2 5 | 2.2241 | 40.53 | 2 | 362.7 | 3.6 |
| 0 3 2 | 2.2236 | 40.54 | 2 | 389.9 | 4.2 |
| 2 1 7 | 2.1851 | 41.28 | 2 | 452.5 | 5.4 |
| 0 3 3 | 2.1746 | 41.49 | 2 | 455.5 | 5.4 |
| 3 0 −2 | 2.1718 | 41.55 | 2 | 301.2 | 2.4 |
| 3 0 1 | 2.1637 | 41.71 | 2 | 321.2 | 2.7 |
| 0 0 12 | 2.1523 | 41.94 | 2 | 512.9 | 6.7 |
| −2 2 6 | 2.1498 | 41.99 | 2 | 453.3 | 5.2 |
| 2 −2 6 | 2.1376 | 42.24 | 2 | 387.6 | 3.8 |
| 2 2 −5 | 2.1347 | 42.30 | 2 | 621.6 | 9.7 |
| −1 1 11 | 2.1264 | 42.48 | 2 | 331.3 | 2.7 |
| −2 1 9 | 2.1248 | 42.51 | 2 | 323.8 | 2.6 |
| 2 1 −9 | 2.1008 | 43.02 | 2 | 405.3 | 4.0 |
| 2 2 4 | 2.0922 | 43.21 | 2 | 639.2 | 9.8 |
| 0 1 −12 | 2.0833 | 43.40 | 2 | 424.3 | 4.3 |
| 2 1 8 | 2.0679 | 43.74 | 2 | 537.3 | 6.7 |
| 2 −2 7 | 2.0475 | 44.20 | 2 | 400.2 | 3.6 |
| −1 3 5 | 2.0109 | 45.05 | 2 | 359.7 | 2.8 |
| −2 1 10 | 2.0032 | 45.23 | 2 | 522.9 | 5.9 |
| 0 3 −7 | 1.9833 | 45.71 | 2 | 511.2 | 5.5 |
| 2 0 10 | 1.9733 | 45.95 | 2 | 532.3 | 5.9 |
| 2 0 −11 | 1.9617 | 46.24 | 2 | 555.4 | 6.3 |
| 2 −3 0 | 1.9497 | 46.54 | 2 | 316.4 | 2.0 |
| 2 −1 10 | 1.9434 | 46.70 | 2 | 378.7 | 2.9 |
| −2 3 1 | 1.9428 | 46.72 | 2 | 624.6 | 7.8 |
| 2 1 −11 | 1.8808 | 48.35 | 2 | 416.5 | 3.2 |
| 0 2 −12 | 1.8641 | 48.82 | 2 | 344.7 | 2.2 |
| −2 3 4 | 1.8617 | 48.88 | 2 | 460.1 | 3.8 |
| 2 −1 11 | 1.8348 | 49.65 | 2 | 798.7 | 11.1 |
| 2 3 −2 | 1.7986 | 50.72 | 2 | 385.8 | 2.5 |
| 2 1 −12 | 1.7811 | 51.25 | 2 | 545.4 | 4.8 |
| 0 2 12 | 1.7808 | 51.26 | 2 | 370.3 | 2.2 |
| 0 2 −13 | 1.7565 | 52.02 | 2 | 488.2 | 3.7 |
| 2 3 −5 | 1.7371 | 52.65 | 2 | 382.8 | 2.2 |
| 0 4 −1 | 1.7100 | 53.55 | 2 | 401.5 | 2.4 |
| 2 1 −13 | 1.6884 | 54.29 | 2 | 459.5 | 3.0 |
| 0 4 −4 | 1.6723 | 54.85 | 2 | 441.3 | 2.7 |
| 4 0 −1 | 1.6390 | 56.07 | 2 | 602.2 | 4.8 |
| −2 2 12 | 1.6286 | 56.46 | 2 | 438.1 | 2.5 |
| 2 3 6 | 1.6186 | 56.84 | 2 | 397.8 | 2.0 |
| 0 3 11 | 1.5949 | 57.76 | 2 | 533.1 | 3.5 |
| 4 −1 3 | 1.5824 | 58.26 | 2 | 457.3 | 2.5 |
| 2 3 7 | 1.5728 | 58.65 | 2 | 417.8 | 2.1 |
| 0 2 15 | 1.5072 | 61.47 | 2 | 630.0 | 4.3 |
| −4 2 5 | 1.4776 | 62.84 | 2 | 506.2 | 2.6 |
| −2 1 16 | 1.4458 | 64.39 | 2 | 624.3 | 3.8 |
| 2 2 13 | 1.4429 | 64.53 | 2 | 482.3 | 2.2 |
| −4 1 9 | 1.4408 | 64.64 | 2 | 588.8 | 3.3 |
| 4 1 6 | 1.4375 | 64.81 | 2 | 537.5 | 2.8 |
| 0 0 18 | 1.4349 | 64.94 | 2 | 557.5 | 3.0 |
| 2 1 15 | 1.4305 | 65.16 | 2 | 480.9 | 2.2 |
| −2 3 13 | 1.3852 | 67.57 | 2 | 549.9 | 2.6 |
| −2 4 9 | 1.3669 | 68.60 | 2 | 504.2 | 2.2 |

### Limits

As a test, six supercells were drawn from the harmonic phonons' own distribution of displacements, with zero-point motion. This is the rms force that the harmonic constants miss in them, as a share of the whole, at the first of 100, 300 and 600 K where it passes 40%. A large share need not shift an element's mean frequency much.

| T (K) | All atoms of S51 | K | As | Po |
| --- | --- | --- | --- | --- |
| 300 | 38% | 46% | 28% | 42% |
| 600 | 52% | 61% | 36% | 57% |

Texture, absorption, anomalous scattering and diffuse scattering are left out. The peaks' angles have no error bar, since PET-MAD's relaxed structure is too far from DFT's for their lines to be compared. No thermal expansion could be calculated for S51, so its cell is the static one, and a warm sample's lines would shift. For these phonons DFT's structure of S51 was relaxed afresh in PET-MAD, which changed it by 5.0% in volume and up to 1.13 Å in an atom's place. Only the thermal motion and expansion come from the result, which can differ from the search's structure too. With the force constants interpolated between the supercell's own wave vectors, S51 has imaginary modes down to 0.68i THz, which are left out of any sum that meets them. At q = (0, 1/2, 1/2) in the conventional cell's reciprocal axes, interpolation gives 0.68i THz, and a supercell that holds that wave vector gives 0.19 THz. So that mode is an artefact of the interpolation. False softness tends to overstate the atoms' thermal motion, and makes other values that hang on the lowest modes less sure. In S51 52% of the rms force at 600 K isn't harmonic, so its values at that temperature and above are rough. For K in S51 46% of the rms force isn't harmonic at 300 K, so that element's motion is rough from there. No separate long-range electric term is added to the phonons, so the splitting of longitudinal from transverse optical modes is missing at Γ and rough near it. No neutron scattering length is tabulated for Po in pymatgen, so there is no neutron pattern.

## Local structure and the atoms' vibrations of polymorph S51

The potential here is PET-MAD (pet-mad-s v1.6.0), an open one that learned r²SCAN and covers these elements. It has no spin–orbit coupling, and no bar covers that. Po is given a mass of 208.98, and the heat and damage of radioactive decay are left out.

Total scattering and X-ray absorption fine structure see distances between atoms, blurred by vibration. Neighbours tend to move together, so the blur is less than their separate motions would give. For two atoms joined by the unit vector d, the mean square relative displacement is σ² = d·U₁·d + d·U₂·d − 2⟨(d·u₁)(d·u₂)⟩, where U is an atom's own mean square displacement and the last term is summed over all the phonons with their phases.

### Polymorph S51

The phonons are PET-MAD's, from a supercell of 240 atoms and a mesh of 14×12×4 wave vectors. Distances are those of its static structure, with no thermal expansion.

#### Near contacts

Each row is a set of contacts that symmetry makes equal, in the first shell of its two elements. Two elements are listed if their shortest distance is within 1.25 times the larger of their nearest-neighbour distances. A shell ends at the widest gap in their distances that begins within 1.35 times the shortest. σ² is in Å². The last column is the share of the two atoms' separate motion at 300 K that their moving together removes.

| Pair | Length (Å) | In the primitive cell | σ² at 20 K | σ² at 100 K | σ² at 200 K | σ² at 300 K | σ² at 450 K | σ² at 600 K | Correlation |
| --- | --- | --- | --- | --- | --- | --- | --- | --- | --- |
| K–As | 3.494 | 1 | 0.0065 | 0.0128 | 0.0234 | 0.0344 | 0.0512 | 0.0680 | 49% |
| K–As | 3.515 | 1 | 0.0065 | 0.0131 | 0.0241 | 0.0355 | 0.0528 | 0.0702 | 46% |
| K–As | 3.583 | 1 | 0.0068 | 0.0142 | 0.0263 | 0.0388 | 0.0578 | 0.0769 | 43% |
| K–As | 3.619 | 1 | 0.0068 | 0.0144 | 0.0266 | 0.0393 | 0.0585 | 0.0778 | 42% |
| K–As | 3.736 | 1 | 0.0090 | 0.0213 | 0.0404 | 0.0599 | 0.0894 | 0.1190 | 27% |
| K–As | 3.742 | 1 | 0.0092 | 0.0224 | 0.0426 | 0.0633 | 0.0945 | 0.1257 | 25% |
| K–As | 3.866 | 1 | 0.0080 | 0.0190 | 0.0358 | 0.0531 | 0.0792 | 0.1054 | 31% |
| K–As | 3.902 | 1 | 0.0080 | 0.0193 | 0.0363 | 0.0538 | 0.0803 | 0.1068 | 29% |
| K–Po | 3.582 | 1 | 0.0053 | 0.0094 | 0.0171 | 0.0251 | 0.0373 | 0.0496 | 69% |
| K–Po | 3.590 | 1 | 0.0052 | 0.0100 | 0.0182 | 0.0268 | 0.0399 | 0.0530 | 67% |
| K–Po | 3.598 | 1 | 0.0054 | 0.0098 | 0.0179 | 0.0263 | 0.0391 | 0.0520 | 68% |
| K–Po | 3.623 | 1 | 0.0056 | 0.0111 | 0.0205 | 0.0302 | 0.0450 | 0.0598 | 63% |
| K–Po | 3.633 | 1 | 0.0058 | 0.0118 | 0.0219 | 0.0324 | 0.0482 | 0.0641 | 64% |
| K–Po | 3.634 | 1 | 0.0060 | 0.0125 | 0.0233 | 0.0344 | 0.0513 | 0.0683 | 66% |
| K–Po | 3.642 | 1 | 0.0057 | 0.0110 | 0.0203 | 0.0299 | 0.0445 | 0.0592 | 62% |
| K–Po | 3.650 | 1 | 0.0057 | 0.0110 | 0.0202 | 0.0298 | 0.0444 | 0.0591 | 63% |
| K–Po | 3.656 | 1 | 0.0058 | 0.0116 | 0.0214 | 0.0317 | 0.0472 | 0.0627 | 66% |
| K–Po | 3.667 | 1 | 0.0063 | 0.0137 | 0.0256 | 0.0380 | 0.0566 | 0.0753 | 58% |
| K–Po | 3.676 | 1 | 0.0057 | 0.0112 | 0.0207 | 0.0305 | 0.0454 | 0.0604 | 54% |
| K–Po | 3.679 | 1 | 0.0065 | 0.0135 | 0.0253 | 0.0374 | 0.0558 | 0.0742 | 58% |
| K–Po | 3.680 | 1 | 0.0064 | 0.0131 | 0.0244 | 0.0361 | 0.0538 | 0.0716 | 58% |
| K–Po | 3.683 | 1 | 0.0057 | 0.0114 | 0.0210 | 0.0310 | 0.0462 | 0.0614 | 56% |
| K–Po | 3.692 | 1 | 0.0065 | 0.0135 | 0.0252 | 0.0373 | 0.0556 | 0.0740 | 58% |
| K–Po | 3.693 | 1 | 0.0062 | 0.0130 | 0.0242 | 0.0358 | 0.0534 | 0.0710 | 63% |
| K–Po | 3.695 | 1 | 0.0056 | 0.0111 | 0.0205 | 0.0303 | 0.0451 | 0.0600 | 55% |
| K–Po | 3.697 | 1 | 0.0059 | 0.0121 | 0.0225 | 0.0333 | 0.0496 | 0.0660 | 54% |
| K–Po | 3.708 | 1 | 0.0067 | 0.0153 | 0.0288 | 0.0427 | 0.0638 | 0.0849 | 66% |
| K–Po | 3.708 | 1 | 0.0064 | 0.0136 | 0.0254 | 0.0376 | 0.0561 | 0.0746 | 60% |
| K–Po | 3.725 | 1 | 0.0069 | 0.0148 | 0.0278 | 0.0412 | 0.0615 | 0.0818 | 53% |
| K–Po | 3.738 | 1 | 0.0069 | 0.0158 | 0.0298 | 0.0442 | 0.0659 | 0.0877 | 62% |
| K–Po | 3.763 | 1 | 0.0068 | 0.0157 | 0.0297 | 0.0440 | 0.0657 | 0.0874 | 55% |
| K–Po | 3.814 | 1 | 0.0076 | 0.0178 | 0.0339 | 0.0503 | 0.0751 | 0.0999 | 51% |
| K–Po | 3.827 | 1 | 0.0078 | 0.0187 | 0.0357 | 0.0530 | 0.0792 | 0.1054 | 51% |
| K–Po | 3.850 | 1 | 0.0088 | 0.0235 | 0.0452 | 0.0673 | 0.1006 | 0.1340 | 40% |
| K–Po | 3.864 | 1 | 0.0080 | 0.0198 | 0.0378 | 0.0562 | 0.0840 | 0.1118 | 49% |
| K–Po | 3.866 | 1 | 0.0095 | 0.0265 | 0.0511 | 0.0762 | 0.1139 | 0.1517 | 51% |
| K–Po | 3.886 | 1 | 0.0083 | 0.0217 | 0.0415 | 0.0618 | 0.0923 | 0.1230 | 43% |
| K–Po | 3.890 | 1 | 0.0096 | 0.0267 | 0.0516 | 0.0769 | 0.1149 | 0.1531 | 42% |
| K–Po | 3.905 | 1 | 0.0086 | 0.0223 | 0.0428 | 0.0637 | 0.0952 | 0.1267 | 42% |
| K–Po | 3.945 | 1 | 0.0104 | 0.0293 | 0.0568 | 0.0847 | 0.1268 | 0.1689 | 40% |
| K–Po | 3.971 | 1 | 0.0097 | 0.0272 | 0.0526 | 0.0783 | 0.1172 | 0.1561 | 30% |
| K–Po | 4.002 | 1 | 0.0083 | 0.0211 | 0.0405 | 0.0602 | 0.0900 | 0.1198 | 37% |
| K–Po | 4.023 | 1 | 0.0084 | 0.0219 | 0.0421 | 0.0626 | 0.0936 | 0.1246 | 35% |
| K–Po | 4.062 | 1 | 0.0138 | 0.0454 | 0.0891 | 0.1331 | 0.1993 | 0.2655 | 26% |
| K–Po | 4.075 | 1 | 0.0101 | 0.0296 | 0.0575 | 0.0857 | 0.1282 | 0.1708 | 17% |
| K–Po | 4.076 | 1 | 0.0099 | 0.0284 | 0.0550 | 0.0820 | 0.1226 | 0.1634 | 21% |
| K–Po | 4.093 | 1 | 0.0100 | 0.0289 | 0.0560 | 0.0835 | 0.1249 | 0.1663 | 18% |
| K–Po | 4.170 | 1 | 0.0117 | 0.0370 | 0.0722 | 0.1077 | 0.1613 | 0.2149 | 7% |
| K–Po | 4.222 | 1 | 0.0125 | 0.0408 | 0.0799 | 0.1194 | 0.1787 | 0.2381 | 2% |
| K–Po | 4.256 | 1 | 0.0112 | 0.0351 | 0.0684 | 0.1021 | 0.1528 | 0.2036 | 5% |
| K–Po | 4.342 | 1 | 0.0107 | 0.0322 | 0.0626 | 0.0934 | 0.1398 | 0.1862 | 14% |
| K–Po | 4.362 | 1 | 0.0110 | 0.0335 | 0.0652 | 0.0972 | 0.1455 | 0.1938 | 13% |
| K–Po | 4.445 | 1 | 0.0120 | 0.0376 | 0.0733 | 0.1095 | 0.1638 | 0.2183 | 4% |
| K–Po | 4.465 | 1 | 0.0156 | 0.0551 | 0.1084 | 0.1622 | 0.2429 | 0.3237 | 2% |
| K–Po | 4.560 | 1 | 0.0126 | 0.0408 | 0.0797 | 0.1191 | 0.1782 | 0.2375 | 3% |
| K–Po | 4.643 | 1 | 0.0104 | 0.0314 | 0.0610 | 0.0910 | 0.1361 | 0.1813 | 3% |
| K–Po | 4.650 | 1 | 0.0097 | 0.0278 | 0.0538 | 0.0802 | 0.1200 | 0.1598 | 5% |
| K–Po | 4.658 | 1 | 0.0124 | 0.0401 | 0.0784 | 0.1171 | 0.1753 | 0.2335 | 3% |
| As–As | 2.434 | 1 | 0.0020 | 0.0022 | 0.0032 | 0.0043 | 0.0062 | 0.0081 | 93% |
| As–As | 2.443 | 1 | 0.0021 | 0.0023 | 0.0033 | 0.0046 | 0.0066 | 0.0087 | 92% |
| As–As | 2.453 | 1 | 0.0021 | 0.0023 | 0.0033 | 0.0045 | 0.0064 | 0.0084 | 92% |
| Po–As | 2.702 | 1 | 0.0018 | 0.0023 | 0.0036 | 0.0050 | 0.0074 | 0.0097 | 92% |
| Po–As | 2.715 | 1 | 0.0018 | 0.0023 | 0.0036 | 0.0051 | 0.0074 | 0.0098 | 93% |
| Po–As | 2.716 | 1 | 0.0018 | 0.0023 | 0.0036 | 0.0051 | 0.0075 | 0.0099 | 93% |
| Po–As | 2.719 | 1 | 0.0019 | 0.0024 | 0.0038 | 0.0053 | 0.0078 | 0.0103 | 92% |
| Po–As | 2.723 | 1 | 0.0020 | 0.0026 | 0.0042 | 0.0061 | 0.0089 | 0.0118 | 90% |
| Po–As | 2.728 | 1 | 0.0020 | 0.0026 | 0.0042 | 0.0060 | 0.0087 | 0.0116 | 91% |
| Po–As | 2.771 | 1 | 0.0021 | 0.0028 | 0.0045 | 0.0065 | 0.0096 | 0.0127 | 85% |
| Po–As | 2.775 | 1 | 0.0021 | 0.0028 | 0.0047 | 0.0067 | 0.0098 | 0.0130 | 85% |
| Po–As | 2.780 | 1 | 0.0022 | 0.0030 | 0.0050 | 0.0071 | 0.0105 | 0.0139 | 84% |
| Po–As | 2.786 | 1 | 0.0022 | 0.0032 | 0.0053 | 0.0077 | 0.0113 | 0.0150 | 83% |
| Po–As | 2.788 | 1 | 0.0022 | 0.0029 | 0.0049 | 0.0070 | 0.0103 | 0.0137 | 84% |
| Po–As | 2.790 | 1 | 0.0022 | 0.0030 | 0.0050 | 0.0072 | 0.0106 | 0.0140 | 84% |
| Po–Po | 3.153 | 1 | 0.0024 | 0.0053 | 0.0100 | 0.0148 | 0.0221 | 0.0294 | 70% |
| Po–Po | 3.160 | 1 | 0.0021 | 0.0045 | 0.0084 | 0.0124 | 0.0185 | 0.0246 | 81% |
| Po–Po | 3.191 | 1 | 0.0026 | 0.0060 | 0.0115 | 0.0171 | 0.0256 | 0.0341 | 67% |
| Po–Po | 3.195 | 1 | 0.0026 | 0.0064 | 0.0123 | 0.0183 | 0.0273 | 0.0363 | 66% |
| Po–Po | 3.204 | 1 | 0.0026 | 0.0063 | 0.0120 | 0.0178 | 0.0266 | 0.0354 | 65% |
| Po–Po | 3.226 | 1 | 0.0026 | 0.0061 | 0.0117 | 0.0174 | 0.0259 | 0.0345 | 66% |
| Po–Po | 3.231 | 1 | 0.0027 | 0.0065 | 0.0125 | 0.0186 | 0.0278 | 0.0370 | 68% |
| Po–Po | 3.234 | 1 | 0.0025 | 0.0060 | 0.0114 | 0.0170 | 0.0254 | 0.0338 | 70% |
| Po–Po | 3.245 | 1 | 0.0031 | 0.0083 | 0.0160 | 0.0238 | 0.0356 | 0.0474 | 65% |
| Po–Po | 3.250 | 1 | 0.0032 | 0.0089 | 0.0173 | 0.0258 | 0.0386 | 0.0514 | 51% |
| Po–Po | 3.255 | 1 | 0.0033 | 0.0094 | 0.0182 | 0.0271 | 0.0406 | 0.0541 | 62% |
| Po–Po | 3.259 | 1 | 0.0027 | 0.0065 | 0.0125 | 0.0186 | 0.0278 | 0.0370 | 69% |
| Po–Po | 3.266 | 1 | 0.0028 | 0.0071 | 0.0136 | 0.0203 | 0.0303 | 0.0404 | 65% |
| Po–Po | 3.278 | 1 | 0.0026 | 0.0063 | 0.0121 | 0.0180 | 0.0269 | 0.0358 | 65% |
| Po–Po | 3.281 | 1 | 0.0026 | 0.0061 | 0.0116 | 0.0172 | 0.0256 | 0.0341 | 71% |
| Po–Po | 3.288 | 1 | 0.0035 | 0.0101 | 0.0197 | 0.0293 | 0.0439 | 0.0584 | 59% |
| Po–Po | 3.293 | 1 | 0.0033 | 0.0093 | 0.0181 | 0.0270 | 0.0404 | 0.0538 | 60% |
| Po–Po | 3.295 | 1 | 0.0030 | 0.0077 | 0.0149 | 0.0222 | 0.0331 | 0.0441 | 62% |
| Po–Po | 3.298 | 1 | 0.0029 | 0.0074 | 0.0142 | 0.0212 | 0.0316 | 0.0421 | 66% |
| Po–Po | 3.314 | 1 | 0.0028 | 0.0071 | 0.0136 | 0.0202 | 0.0302 | 0.0403 | 57% |
| Po–Po | 3.326 | 1 | 0.0031 | 0.0087 | 0.0168 | 0.0251 | 0.0375 | 0.0500 | 49% |
| Po–Po | 3.330 | 1 | 0.0041 | 0.0131 | 0.0257 | 0.0384 | 0.0575 | 0.0766 | 34% |
| Po–Po | 3.462 | 1 | 0.0046 | 0.0154 | 0.0302 | 0.0452 | 0.0676 | 0.0901 | 23% |
| Po–Po | 3.519 | 1 | 0.0046 | 0.0156 | 0.0307 | 0.0458 | 0.0686 | 0.0914 | 22% |
| Po–Po | 3.550 | 1 | 0.0027 | 0.0069 | 0.0133 | 0.0198 | 0.0296 | 0.0394 | 54% |
| Po–Po | 3.566 | 1 | 0.0028 | 0.0071 | 0.0136 | 0.0202 | 0.0302 | 0.0402 | 54% |
| Po–Po | 3.587 | 1 | 0.0028 | 0.0073 | 0.0140 | 0.0209 | 0.0312 | 0.0415 | 53% |

Where a shell is narrow, a measurement sees its thermal σ² and the static variance of its lengths added together. By kind, and split at any gap of over 0.2 Å, these are:

| Pair | Contacts in the primitive cell | Mean length (Å) | Static variance (Å²) | Thermal σ² at 20 K (Å²) | At 300 K | Range of lengths (Å) | Range of σ² at 300 K |
| --- | --- | --- | --- | --- | --- | --- | --- |
| K–As | 8 | 3.682 | 0.0207 | 0.0076 | 0.0473 | 3.494 to 3.902 | 0.0344 to 0.0633 |
| K–Po | 50 | 3.927 | 0.0971 | 0.0083 | 0.0632 | 3.582 to 4.658 | 0.0251 to 0.1622 |
| As–As | 3 | 2.443 | 0.0001 | 0.0020 | 0.0045 | 2.434 to 2.453 | 0.0043 to 0.0046 |
| Po–As | 12 | 2.749 | 0.0011 | 0.0020 | 0.0062 | 2.702 to 2.790 | 0.0050 to 0.0077 |
| Po–Po | 27 | 3.306 | 0.0144 | 0.0030 | 0.0229 | 3.153 to 3.587 | 0.0124 to 0.0458 |

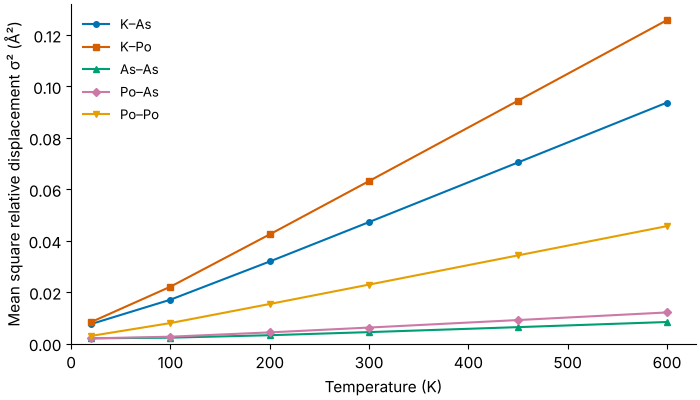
The mean σ² of each kind of near contact in S51. A stiff bond has a small value that rises slowly.

#### Pair distribution

Every pair within 13.5 Å adds a Gaussian of variance σ² at its distance. With ρᵢⱼ(r) the pairs of two elements per Å and per atom, each counted from both of its atoms, ρ the atoms per Å³ and w an element's weight, G(r) = Σ wᵢ·wⱼ·ρᵢⱼ(r)/(⟨w⟩²·r) − 4πr·ρ. Here ρ = 1/40.697. For X-rays w is taken as the atomic number. At 300 K, in 1/Å²:

| r (Å) | X-rays |
| --- | --- |
| 1.20 | −0.37 |
| 1.30 | −0.40 |
| 1.40 | −0.43 |
| 1.50 | −0.46 |
| 1.60 | −0.49 |
| 1.70 | −0.52 |
| 1.80 | −0.56 |
| 1.90 | −0.59 |
| 2.00 | −0.62 |
| 2.10 | −0.65 |
| 2.20 | −0.68 |
| 2.30 | −0.69 |
| 2.40 | −0.62 |
| 2.50 | −0.66 |
| 2.60 | −0.56 |
| 2.70 | 0.08 |
| 2.80 | −0.04 |
| 2.90 | −0.53 |
| 3.00 | −0.28 |
| 3.10 | 0.57 |
| 3.20 | 1.33 |
| 3.30 | 1.31 |
| 3.40 | 0.78 |
| 3.50 | 0.35 |
| 3.60 | 0.17 |
| 3.70 | 0.05 |
| 3.80 | −0.07 |
| 3.90 | −0.13 |
| 4.00 | −0.10 |
| 4.10 | −0.10 |
| 4.20 | −0.15 |
| 4.30 | −0.15 |
| 4.40 | −0.04 |
| 4.50 | 0.07 |
| 4.60 | 0.12 |
| 4.70 | 0.07 |
| 4.80 | −0.09 |
| 4.90 | −0.31 |
| 5.00 | −0.54 |
| 5.10 | −0.70 |
| 5.20 | −0.75 |
| 5.30 | −0.72 |
| 5.40 | −0.63 |
| 5.50 | −0.54 |
| 5.60 | −0.47 |
| 5.70 | −0.43 |
| 5.80 | −0.42 |
| 5.90 | −0.39 |
| 6.00 | −0.30 |
| 6.10 | −0.12 |
| 6.20 | 0.23 |
| 6.30 | 0.71 |
| 6.40 | 1.11 |
| 6.50 | 1.20 |
| 6.60 | 1.01 |
| 6.70 | 0.79 |
| 6.80 | 0.70 |
| 6.90 | 0.76 |
| 7.00 | 0.89 |
| 7.10 | 0.97 |
| 7.20 | 0.94 |
| 7.30 | 0.76 |
| 7.40 | 0.46 |
| 7.50 | 0.12 |
| 7.60 | −0.19 |
| 7.70 | −0.41 |
| 7.80 | −0.52 |
| 7.90 | −0.53 |
| 8.00 | −0.47 |

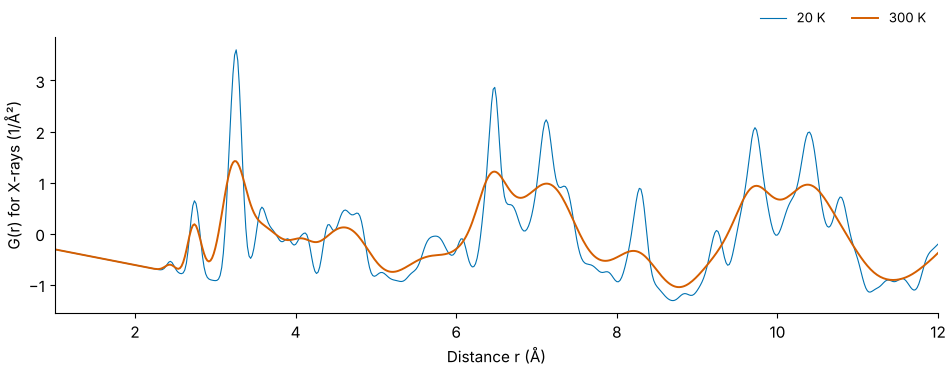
The reduced pair distribution function of S51 at 20 and 300 K, weighted for X-rays. The peaks' widths come from harmonic vibration alone, with no instrument's blur.

#### Kinetic energies and isotopes

An atom's kinetic energy K is half of its share of every mode's energy, and its mean force constant is its mass times its mean square angular frequency. K exceeds the classical 3kT/2 by an amount that, when hot, goes as the force constant over the mass, so among one element's sites the stiffest draws the heavy isotopes most. Modes too soft to count elsewhere are given their classical energy here. For a nominal isotope one unit heavier than the element's mean mass m, whether or not it has one, ln β = (K/kT − 3/2)/(m + 1), to first order in the mass. For the first site below at 300 K that is (39.283/25.852 − 1.5)/(39.10 + 1) = 0.49×10⁻³. Between two phases at equilibrium the difference of their 1000 ln β is the vibrational part of the fractionation, per thousand. In the heaviest elements the nucleus's size matters more.

| Element | Atoms | Nearest neighbour (Å) | K at 20 K (meV) | K at 300 K | K at 600 K | Force constant (N/m) | 1000 ln β at 300 K | At 600 K |
| --- | --- | --- | --- | --- | --- | --- | --- | --- |
| K | 1 | 3.583 | 7.267 | 39.283 | 77.809 | 16 | 0.49 | 0.12 |
| K | 1 | 3.590 | 7.252 | 39.293 | 77.814 | 16 | 0.50 | 0.12 |
| K | 1 | 3.598 | 7.781 | 39.331 | 77.833 | 17 | 0.53 | 0.13 |
| K | 1 | 3.582 | 7.843 | 39.343 | 77.839 | 18 | 0.55 | 0.14 |
| K | 1 | 3.494 | 7.445 | 39.313 | 77.825 | 17 | 0.52 | 0.13 |
| K | 1 | 3.515 | 7.570 | 39.329 | 77.832 | 17 | 0.53 | 0.13 |
| As | 1 | 2.434 | 12.947 | 40.484 | 78.418 | 103 | 0.87 | 0.22 |
| As | 1 | 2.434 | 13.027 | 40.507 | 78.429 | 104 | 0.88 | 0.22 |
| As | 1 | 2.453 | 12.632 | 40.395 | 78.372 | 97 | 0.82 | 0.21 |
| As | 1 | 2.453 | 12.705 | 40.412 | 78.381 | 98 | 0.83 | 0.21 |
| As | 1 | 2.443 | 12.688 | 40.415 | 78.382 | 98 | 0.83 | 0.21 |
| As | 1 | 2.443 | 12.828 | 40.447 | 78.399 | 100 | 0.85 | 0.21 |
| Po | 1 | 2.702 | 5.770 | 39.134 | 77.735 | 59 | not calculated | not calculated |
| Po | 1 | 2.719 | 5.765 | 39.129 | 77.732 | 58 | not calculated | not calculated |
| Po | 1 | 3.204 | 5.259 | 39.020 | 77.677 | 40 | not calculated | not calculated |
| Po | 1 | 2.771 | 5.680 | 39.097 | 77.716 | 53 | not calculated | not calculated |
| Po | 1 | 2.775 | 5.540 | 39.081 | 77.708 | 50 | not calculated | not calculated |
| Po | 1 | 3.195 | 5.218 | 39.017 | 77.676 | 40 | not calculated | not calculated |
| Po | 1 | 2.716 | 5.952 | 39.156 | 77.746 | 63 | not calculated | not calculated |
| Po | 1 | 2.715 | 5.978 | 39.158 | 77.747 | 63 | not calculated | not calculated |
| Po | 1 | 3.255 | 4.853 | 38.974 | 77.654 | 32 | not calculated | not calculated |
| Po | 1 | 2.786 | 5.523 | 39.068 | 77.701 | 48 | not calculated | not calculated |
| Po | 1 | 2.780 | 5.524 | 39.072 | 77.703 | 49 | not calculated | not calculated |
| Po | 1 | 3.245 | 4.920 | 38.980 | 77.657 | 34 | not calculated | not calculated |
| Po | 1 | 2.728 | 5.450 | 39.089 | 77.712 | 52 | not calculated | not calculated |
| Po | 1 | 2.723 | 5.457 | 39.088 | 77.712 | 52 | not calculated | not calculated |
| Po | 1 | 3.191 | 5.306 | 39.026 | 77.680 | 41 | not calculated | not calculated |
| Po | 1 | 2.790 | 5.802 | 39.104 | 77.720 | 54 | not calculated | not calculated |
| Po | 1 | 2.788 | 5.780 | 39.102 | 77.718 | 54 | not calculated | not calculated |
| Po | 1 | 3.153 | 5.295 | 39.027 | 77.681 | 41 | not calculated | not calculated |

### Limits

As a test, six supercells were drawn from the harmonic phonons' own distribution of displacements, with zero-point motion. This is the rms force that the harmonic constants miss in them, as a share of the whole, at the first of 100, 300 and 600 K where it passes 40%. A large share need not shift an element's mean frequency much.

| T (K) | All atoms of S51 | K | As | Po |
| --- | --- | --- | --- | --- |
| 300 | 38% | 46% | 28% | 42% |
| 600 | 52% | 61% | 36% | 57% |

The motion is harmonic, so the peaks are symmetric. These values have no error bar of their own. For these phonons DFT's structure of S51 was relaxed afresh in PET-MAD, which changed it by 5.0% in volume and up to 1.13 Å in an atom's place. The phonons are those of the result, which can differ from the search's structure too. With the force constants interpolated between the supercell's own wave vectors, S51 has imaginary modes down to 0.68i THz, which are left out of any sum that meets them. At q = (0, 1/2, 1/2) in the conventional cell's reciprocal axes, interpolation gives 0.68i THz, and a supercell that holds that wave vector gives 0.19 THz. So that mode is an artefact of the interpolation. False softness tends to overstate the atoms' thermal motion, and makes other values that hang on the lowest modes less sure. In S51 52% of the rms force at 600 K isn't harmonic, so its values at that temperature and above are rough. For K in S51 46% of the rms force isn't harmonic at 300 K, so that element's motion is rough from there. No separate long-range electric term is added to the phonons, so the splitting of longitudinal from transverse optical modes is missing at Γ and rough near it. The K–Po shell has no clear end, as the next distance after 4.658 Å is 4.759 Å. No neutron scattering length is tabulated for Po in pymatgen, so no G(r) is given for neutrons.
